# Simulated properties of SiMo3H22, polymorph S2

The nominal charges in SiMo3H22 are Si +4, Mo +6 and H -1. A structure search gave the polymorphs and their orderings their names. “The learned potential” is the interatomic potential of that search. These logs supplement a report on the compound, whose other calculations supply the inputs that aren't derived here.

## Charges and bonding of SiMo3H22 in polymorph S2

It is one ordered structure, in space group P1.

Bader's analysis divides space at the surfaces across which the electron density has no gradient, so that each nucleus has a basin. The basins were found in the density of all electrons, rebuilt from the projector-augmented waves, with the weights of Yu and Trinkle in critic2. The smooth valence density was then added up in them, since a grid can't resolve the cusps at the nuclei.

The cell has 52 atoms, and these vectors in Å, which fix the axes x, y and z and all fractional coordinates: a₁ = (2.9520, -0.0001, -0.0001); a₂ = (0.0000, 5.0334, 0.0009); a₃ = (0.6572, 0.4218, 39.6758). The density is that of r²SCAN+rVV10 in VASP at 600 eV, on an 11×7×1 mesh of k-points, and is tabulated on a grid of 48×72×576 points.

```
       N       E                     dE             d eps       ncg     rms          rms(c)
DAV:   1    -0.327518070388E+03   -0.32752E+03   -0.45283E+00 11720   0.112E+01    0.401E+00
DAV:   2    -0.328942377638E+03   -0.14243E+01   -0.20903E+01 14152   0.150E+01    0.752E+00
DAV:   3    -0.326850556823E+03    0.20918E+01   -0.78241E+00 14496   0.801E+00    0.190E+00
DAV:   4    -0.327008841981E+03   -0.15829E+00   -0.44855E-01 14504   0.334E+00    0.168E+00
DAV:   5    -0.326992046638E+03    0.16795E-01   -0.81811E-02 14384   0.162E+00    0.978E-01
DAV:   6    -0.326987884029E+03    0.41626E-02   -0.16070E-02 13848   0.703E-01    0.394E-01
DAV:   7    -0.326987214131E+03    0.66990E-03   -0.15258E-02 14272   0.850E-01    0.347E-01
DAV:   8    -0.326983301403E+03    0.39127E-02   -0.89893E-03 14216   0.632E-01    0.106E-01
DAV:   9    -0.326981872253E+03    0.14292E-02   -0.11300E-03 13536   0.184E-01    0.748E-02
DAV:  10    -0.326980222416E+03    0.16498E-02   -0.56529E-04 14008   0.205E-01    0.732E-02
DAV:  11    -0.326978291965E+03    0.19305E-02   -0.49555E-04 13208   0.192E-01    0.604E-02
DAV:  12    -0.326976774031E+03    0.15179E-02   -0.38387E-04 12112   0.130E-01    0.470E-02
DAV:  13    -0.326975115847E+03    0.16582E-02   -0.51627E-04 12576   0.192E-01    0.533E-02
DAV:  14    -0.326973669804E+03    0.14460E-02   -0.69566E-04 12200   0.210E-01    0.305E-02
DAV:  15    -0.326972789897E+03    0.87991E-03   -0.69388E-04 12064   0.131E-01    0.245E-02
DAV:  16    -0.326972145377E+03    0.64452E-03   -0.36364E-04  9976   0.106E-01    0.224E-02
DAV:  17    -0.326971186438E+03    0.95894E-03   -0.23519E-04 11328   0.128E-01    0.226E-02
DAV:  18    -0.326970833680E+03    0.35276E-03   -0.49338E-04  9560   0.832E-02    0.210E-02
DAV:  19    -0.326970289665E+03    0.54401E-03   -0.98499E-05  9768   0.985E-02    0.182E-02
DAV:  20    -0.326969659678E+03    0.62999E-03   -0.14178E-04 10072   0.143E-01    0.189E-02
DAV:  21    -0.326969425947E+03    0.23373E-03   -0.36593E-04  9144   0.918E-02    0.131E-02
DAV:  22    -0.326969208392E+03    0.21756E-03   -0.12401E-04  9096   0.886E-02    0.112E-02
DAV:  23    -0.326969123865E+03    0.84527E-04   -0.17454E-04  8592   0.788E-02    0.103E-02
DAV:  24    -0.326969164645E+03   -0.40779E-04   -0.52336E-04  7984   0.479E-02    0.117E-02
DAV:  25    -0.326969176826E+03   -0.12181E-04   -0.76876E-05  9208   0.188E-02
   1 F= -.32696918E+03 E0= -.32695520E+03  d E =-.279597E-01
```

This is critic2's table, with the atoms in order of atomic number. Volumes are in bohr³, each of 0.14818 Å³. The last column has the valence electrons in each basin, and the columns cp, ncp and mult, which label the sites, aren't used. Nor are Pop and Lap, the sums of the whole density and its Laplacian, which the cusps spoil.

```
* Integrated atomic properties
# Integrable properties 1 to 4
# Id   cp   ncp   Name  Z   mult     Volume            Pop             Lap          electrons
  1    1    1      H    1   --   2.34803039E+01  1.48491372E+00  2.12581344E-03  1.48494132E+00
  2    2    2      H    1   --   3.69902499E+01  1.41774987E+00 -3.58567503E-01  1.41775712E+00
  3    3    3      H    1   --   2.34767756E+01  1.48513495E+00  6.24974940E-03  1.48513177E+00
  4    4    4      H    1   --   3.74578247E+01  1.41689194E+00 -2.07127713E-02  1.41690322E+00
  5    5    5      H    1   --   5.42856983E+01  1.57074384E+00 -4.24928161E+00  1.56826145E+00
  6    6    6      H    1   --   2.39324760E+01  1.47753282E+00 -1.68007411E-02  1.47756330E+00
  7    7    7      H    1   --   5.62491797E+01  1.57012985E+00 -1.16213735E-01  1.56763315E+00
  8    8    8      H    1   --   2.39332925E+01  1.47760867E+00 -2.50360607E-01  1.47757840E+00
  9    9    9      H    1   --   7.97677726E+01  9.93234018E-01 -6.73560983E-02  9.93236272E-01
  10   10   10     H    1   --   8.31776694E+01  1.00874200E+00 -4.00432393E-03  1.00894332E+00
  11   11   11     H    1   --   8.19170518E+01  9.91935698E-01 -1.11263252E-02  9.91663420E-01
  12   12   12     H    1   --   1.20648919E+02  9.98039728E-01  5.36991075E-03  9.97593855E-01
  13   13   13     H    1   --   1.19892899E+02  1.00411917E+00  4.44686938E-04  1.00354719E+00
  14   14   14     H    1   --   8.03410186E+01  1.00672247E+00 -9.67511377E-02  1.00671178E+00
  15   15   15     H    1   --   9.74537913E+01  9.91227866E-01 -1.83984205E-03  9.91291296E-01
  16   16   16     H    1   --   9.74723241E+01  9.95291409E-01  2.53679308E-02  9.94789027E-01
  17   17   17     H    1   --   9.71535703E+01  1.00229215E+00  3.11242500E-02  1.00209551E+00
  18   18   18     H    1   --   9.30733696E+01  1.00826295E+00 -6.19644803E-03  1.00802614E+00
  19   19   19     H    1   --   7.96139909E+01  9.99045053E-01 -1.61457509E-02  9.99433149E-01
  20   20   20     H    1   --   7.78864762E+01  9.81370116E-01  1.05738087E-01  9.81214501E-01
  21   21   21     H    1   --   7.62664181E+01  1.01024467E+00  1.73553974E-01  1.01022505E+00
  22   22   22     H    1   --   7.76606714E+01  9.91733896E-01 -1.77675339E-03  9.91960721E-01
  23   23   23     H    1   --   7.97689606E+01  1.01319180E+00 -1.17646184E-02  1.01323162E+00
  24   24   24     H    1   --   7.84672769E+01  1.01633694E+00 -4.31253522E-03  1.01631711E+00
  25   25   25     H    1   --   7.65173048E+01  9.87300915E-01  1.49862570E-02  9.87303320E-01
  26   26   26     H    1   --   7.71384046E+01  1.00857542E+00 -5.22012958E-03  1.00853945E+00
  27   27   27     H    1   --   7.07156747E+01  1.00182768E+00 -7.69008404E-02  1.00194434E+00
  28   28   28     H    1   --   8.12642733E+01  1.00840330E+00  1.31949906E-03  1.00880606E+00
  29   29   29     H    1   --   7.78407597E+01  9.86963612E-01 -1.28126582E-02  9.86941545E-01
  30   30   30     H    1   --   7.30442020E+01  9.84788758E-01  1.88571051E-02  9.84905667E-01
  31   31   31     H    1   --   7.81072028E+01  9.89677715E-01  2.23858758E-03  9.89571306E-01
  32   32   32     H    1   --   7.58910509E+01  9.85064553E-01 -4.28312854E-02  9.84874723E-01
  33   33   33     H    1   --   6.88835400E+01  1.00133173E+00 -2.55417204E-02  1.00131919E+00
  34   34   34     H    1   --   7.65121649E+01  9.83812439E-01 -1.87290009E-02  9.83576032E-01
  35   35   35     H    1   --   7.30419581E+01  1.00168234E+00 -1.70376178E-02  1.00169336E+00
  36   36   36     H    1   --   7.83463382E+01  1.01292941E+00  1.18535206E-02  1.01305049E+00
  37   37   37     H    1   --   7.84074514E+01  9.91216139E-01  1.89516913E-02  9.91117096E-01
  38   38   38     H    1   --   6.85903306E+01  1.01943369E+00  3.95911818E-02  1.01962703E+00
  39   39   39     H    1   --   7.98590195E+01  1.01864765E+00 -1.66169360E-02  1.01870896E+00
  40   40   40     H    1   --   7.57439893E+01  1.01617260E+00 -1.45724562E-02  1.01622755E+00
  41   41   41     H    1   --   6.08148482E+01  1.00238690E+00 -1.24886133E-02  1.00238501E+00
  42   42   42     H    1   --   8.00400493E+01  1.00084314E+00 -1.89622784E-02  1.00123399E+00
  43   43   43     H    1   --   8.72896228E+01  1.62375156E+00  3.06913373E-01  1.61909638E+00
  44   44   44     H    1   --   9.05226706E+01  1.62619746E+00  8.30839649E-02  1.62162348E+00
  45   45   45     Si   14  --   9.18685289E+01  1.26401647E+01 -1.07425141E-01  3.01793779E+00
  46   46   46     Si   14  --   9.15097256E+01  1.31514526E+01 -1.33512503E-01  3.01834005E+00
  47   47   47     Mo   42  --   9.30982692E+01  4.00329873E+01 -4.16446169E-02  1.35388737E+01
  48   48   48     Mo   42  --   9.28577800E+01  6.50525365E+01  4.55316675E+00  1.32761345E+01
  49   49   49     Mo   42  --   9.70583300E+01  4.00495968E+01 -1.26989116E-02  1.35932248E+01
  50   50   50     Mo   42  --   9.69954495E+01  4.01144823E+01  2.38122179E-01  1.35925149E+01
  51   51   51     Mo   42  --   9.28603939E+01  4.01000967E+01  1.94748461E-01  1.32754841E+01
  52   52   52     Mo   42  --   9.30982523E+01  4.02325683E+01 -4.36014645E-02  1.35388955E+01
------------------------------------------------------------------------------------------------
  Sum                            3.97828557E+03  3.40537388E+02  1.95796573E-11  1.36000000E+02
```

critic2 took 6.4 s, reading the grids included, with 16 threads (AMD EPYC).

The basins hold 136.000 of the cell's 136 valence electrons, and fill 589.52 of its 589.52 Å³. An atom's charge is the valence count that the calculation gives it, less the electrons N in its basin. Its radius is that of a sphere of the basin's volume.

| Site | Atoms | Fractional position | Valence | N | Charge (e) | Volume (Å³) | Radius (Å) |
| --- | --- | --- | --- | --- | --- | --- | --- |
| Si1 | 1 | 0.654 0.689 0.105 | 4 | 3.018 | +0.982 | 13.61 | 1.48 |
| Si2 | 1 | 0.200 0.206 0.894 | 4 | 3.018 | +0.982 | 13.56 | 1.48 |
| Mo1 | 1 | 0.677 0.739 0.001 | 14 | 13.539 | +0.461 | 13.80 | 1.49 |
| Mo2 | 1 | 0.190 0.569 0.941 | 14 | 13.276 | +0.724 | 13.76 | 1.49 |
| Mo3 | 1 | 0.164 0.562 0.058 | 14 | 13.593 | +0.407 | 14.38 | 1.51 |
| Mo4 | 1 | 0.690 0.072 0.942 | 14 | 13.592 | +0.408 | 14.37 | 1.51 |
| Mo5 | 1 | 0.664 0.059 0.058 | 14 | 13.275 | +0.725 | 13.76 | 1.49 |
| Mo6 | 1 | 0.178 0.239 0.998 | 14 | 13.539 | +0.461 | 13.80 | 1.49 |
| H1 | 1 | 0.170 0.907 0.031 | 1 | 1.485 | -0.485 | 3.48 | 0.94 |
| H2 | 1 | 0.695 0.745 0.919 | 1 | 1.418 | -0.418 | 5.48 | 1.09 |
| H3 | 1 | 0.684 0.412 0.969 | 1 | 1.485 | -0.485 | 3.48 | 0.94 |
| H4 | 1 | 0.159 0.231 0.081 | 1 | 1.417 | -0.417 | 5.55 | 1.10 |
| H5 | 1 | 0.200 0.530 0.894 | 1 | 1.568 | -0.568 | 8.04 | 1.24 |
| H6 | 1 | 0.671 0.395 0.029 | 1 | 1.478 | -0.478 | 3.55 | 0.95 |
| H7 | 1 | 0.654 0.012 0.105 | 1 | 1.568 | -0.568 | 8.34 | 1.26 |
| H8 | 1 | 0.184 0.900 0.971 | 1 | 1.478 | -0.478 | 3.55 | 0.95 |
| H9 | 1 | 0.303 0.813 0.676 | 1 | 0.993 | +0.007 | 11.82 | 1.41 |
| H10 | 1 | 0.591 0.247 0.398 | 1 | 1.009 | -0.009 | 12.33 | 1.43 |
| H11 | 1 | 0.344 0.335 0.569 | 1 | 0.992 | +0.008 | 12.14 | 1.43 |
| H12 | 1 | 0.092 0.717 0.453 | 1 | 0.998 | +0.002 | 17.88 | 1.62 |
| H13 | 1 | 0.664 0.839 0.516 | 1 | 1.004 | -0.004 | 17.77 | 1.62 |
| H14 | 1 | 0.172 0.727 0.688 | 1 | 1.007 | -0.007 | 11.91 | 1.42 |
| H15 | 1 | 0.737 0.158 0.408 | 1 | 0.991 | +0.009 | 14.44 | 1.51 |
| H16 | 1 | 0.812 0.754 0.527 | 1 | 0.995 | +0.005 | 14.44 | 1.51 |
| H17 | 1 | 0.245 0.675 0.439 | 1 | 1.002 | -0.002 | 14.40 | 1.51 |
| H18 | 1 | 0.490 0.232 0.561 | 1 | 1.008 | -0.008 | 13.79 | 1.49 |
| H19 | 1 | 0.283 0.759 0.369 | 1 | 0.999 | +0.001 | 11.80 | 1.41 |
| H20 | 1 | 0.952 0.729 0.607 | 1 | 0.981 | +0.019 | 11.54 | 1.40 |
| H21 | 1 | 0.182 0.665 0.766 | 1 | 1.010 | -0.010 | 11.30 | 1.39 |
| H22 | 1 | 0.921 0.253 0.316 | 1 | 0.992 | +0.008 | 11.51 | 1.40 |
| H23 | 1 | 0.704 0.307 0.649 | 1 | 1.013 | -0.013 | 11.82 | 1.41 |
| H24 | 1 | 0.235 0.160 0.249 | 1 | 1.016 | -0.016 | 11.63 | 1.41 |
| H25 | 1 | 0.355 0.751 0.292 | 1 | 0.987 | +0.013 | 11.34 | 1.39 |
| H26 | 1 | 0.700 0.310 0.724 | 1 | 1.008 | -0.008 | 11.43 | 1.40 |
| H27 | 1 | 0.795 0.703 0.831 | 1 | 1.002 | -0.002 | 10.48 | 1.36 |
| H28 | 1 | 0.801 0.166 0.328 | 1 | 1.009 | -0.009 | 12.04 | 1.42 |
| H29 | 1 | 0.591 0.244 0.635 | 1 | 0.987 | +0.013 | 11.53 | 1.40 |
| H30 | 1 | 0.080 0.125 0.168 | 1 | 0.985 | +0.015 | 10.82 | 1.37 |
| H31 | 1 | 0.333 0.781 0.763 | 1 | 0.990 | +0.010 | 11.57 | 1.40 |
| H32 | 1 | 0.668 0.668 0.204 | 1 | 0.985 | +0.015 | 11.25 | 1.39 |
| H33 | 1 | 0.664 0.224 0.804 | 1 | 1.001 | -0.001 | 10.21 | 1.35 |
| H34 | 1 | 0.098 0.255 0.238 | 1 | 0.984 | +0.016 | 11.34 | 1.39 |
| H35 | 1 | 0.804 0.204 0.789 | 1 | 1.002 | -0.002 | 10.82 | 1.37 |
| H36 | 1 | 0.472 0.666 0.279 | 1 | 1.013 | -0.013 | 11.61 | 1.40 |
| H37 | 1 | 0.851 0.204 0.717 | 1 | 0.991 | +0.009 | 11.62 | 1.41 |
| H38 | 1 | 0.202 0.232 0.158 | 1 | 1.020 | -0.020 | 10.16 | 1.34 |
| H39 | 1 | 0.088 0.825 0.597 | 1 | 1.019 | -0.019 | 11.83 | 1.41 |
| H40 | 1 | 0.799 0.750 0.216 | 1 | 1.016 | -0.016 | 11.22 | 1.39 |
| H41 | 1 | 0.646 0.717 0.846 | 1 | 1.002 | -0.002 | 9.01 | 1.29 |
| H42 | 1 | 0.148 0.655 0.360 | 1 | 1.001 | -0.001 | 11.86 | 1.41 |
| H43 | 1 | 0.209 0.185 0.857 | 1 | 1.619 | -0.619 | 12.94 | 1.46 |
| H44 | 1 | 0.645 0.659 0.142 | 1 | 1.622 | -0.622 | 13.41 | 1.47 |

For an error bar the charges were found again in r²SCAN with lighter settings: 500 eV, an 8×5×1 mesh, a grid of 36×60×480 points and no rVV10.

```
* Integrated atomic properties
# Integrable properties 1 to 4
# Id   cp   ncp   Name  Z   mult     Volume            Pop             Lap          electrons
  1    1    1      H    1   --   2.33374745E+01  1.47876397E+00  9.50282441E-04  1.47876936E+00
  2    2    2      H    1   --   3.69821027E+01  1.41667031E+00 -7.12088500E-02  1.41669173E+00
  3    3    3      H    1   --   2.33340418E+01  1.47898767E+00 -6.50829596E-03  1.47899076E+00
  4    4    4      H    1   --   3.74260119E+01  1.41578529E+00  5.32623200E-03  1.41575252E+00
  5    5    5      H    1   --   5.49074470E+01  1.57835449E+00  6.28648998E-02  1.57590702E+00
  6    6    6      H    1   --   2.38466249E+01  1.47381762E+00 -1.07529212E-02  1.47379977E+00
  7    7    7      H    1   --   5.67598132E+01  1.57671922E+00  4.76607492E-01  1.57422950E+00
  8    8    8      H    1   --   2.38489590E+01  1.47388867E+00 -3.91809251E-02  1.47388462E+00
  9    9    9      H    1   --   7.99190666E+01  9.93833570E-01 -5.50633981E-04  9.94108940E-01
  10   10   10     H    1   --   8.04654693E+01  9.75469976E-01  1.40744684E-02  9.75463570E-01
  11   11   11     H    1   --   7.95370753E+01  9.63132096E-01 -4.00049563E-03  9.62785632E-01
  12   12   12     H    1   --   1.23738047E+02  1.03218945E+00 -4.58178050E-04  1.03161051E+00
  13   13   13     H    1   --   1.22257950E+02  1.02317042E+00  4.67908642E-03  1.02239430E+00
  14   14   14     H    1   --   8.03144112E+01  1.00619697E+00  1.20051416E-02  1.00657598E+00
  15   15   15     H    1   --   9.99147868E+01  1.02427972E+00  4.65717324E-03  1.02429340E+00
  16   16   16     H    1   --   9.56281699E+01  9.76452730E-01 -3.13826799E-04  9.75744595E-01
  17   17   17     H    1   --   9.37539895E+01  9.68298018E-01 -6.69815604E-03  9.67852047E-01
  18   18   18     H    1   --   9.53652369E+01  1.03706599E+00 -3.42203550E-03  1.03687162E+00
  19   19   19     H    1   --   8.06548512E+01  1.01747614E+00  2.37684888E-03  1.01780403E+00
  20   20   20     H    1   --   7.80316218E+01  9.82278967E-01  2.28760335E-03  9.82504897E-01
  21   21   21     H    1   --   7.64134817E+01  1.01585191E+00 -1.22492836E-02  1.01575791E+00
  22   22   22     H    1   --   7.81330434E+01  9.97611181E-01 -1.04182923E-02  9.97904953E-01
  23   23   23     H    1   --   7.82108845E+01  9.85918200E-01 -1.10789136E-02  9.86414197E-01
  24   24   24     H    1   --   7.89283718E+01  1.02469678E+00  4.70683196E-03  1.02474152E+00
  25   25   25     H    1   --   7.66533760E+01  9.84709669E-01 -8.52244235E-03  9.84639368E-01
  26   26   26     H    1   --   7.83163018E+01  1.02950051E+00 -2.27987729E-02  1.02966186E+00
  27   27   27     H    1   --   7.08559558E+01  9.87826508E-01 -3.77230816E-03  9.87922608E-01
  28   28   28     H    1   --   8.08861331E+01  1.00257524E+00 -1.80595849E-02  1.00281665E+00
  29   29   29     H    1   --   7.96002180E+01  1.01425491E+00  6.19889144E-03  1.01463990E+00
  30   30   30     H    1   --   7.60049801E+01  1.02977271E+00  5.91208287E-03  1.03014203E+00
  31   31   31     H    1   --   7.78195350E+01  9.83946757E-01  6.42951312E-03  9.83608518E-01
  32   32   32     H    1   --   7.66795696E+01  9.98573271E-01  1.03975789E-02  9.98402982E-01
  33   33   33     H    1   --   6.86437180E+01  9.97301552E-01 -8.67182281E-02  9.97219242E-01
  34   34   34     H    1   --   7.60963244E+01  9.75405741E-01  1.86042557E-02  9.75102390E-01
  35   35   35     H    1   --   7.31424170E+01  1.00528875E+00  4.06033399E-02  1.00524469E+00
  36   36   36     H    1   --   7.83422564E+01  1.01577809E+00  7.76947756E-03  1.01575859E+00
  37   37   37     H    1   --   7.71199456E+01  9.70312074E-01 -1.29530537E-02  9.70204211E-01
  38   38   38     H    1   --   6.57725534E+01  9.74379180E-01 -4.22343485E-02  9.74315583E-01
  39   39   39     H    1   --   7.96014198E+01  1.01752648E+00  1.03688998E-03  1.01769841E+00
  40   40   40     H    1   --   7.48528406E+01  1.00259967E+00 -7.21478566E-03  1.00256969E+00
  41   41   41     H    1   --   6.09114064E+01  1.01636339E+00  1.44679309E-02  1.01651696E+00
  42   42   42     H    1   --   7.89327081E+01  9.82371903E-01  1.21819349E-02  9.82657166E-01
  43   43   43     H    1   --   8.74481616E+01  1.61873141E+00  2.00935191E-01  1.61425999E+00
  44   44   44     H    1   --   9.08714735E+01  1.62570496E+00 -5.00883922E-02  1.62122487E+00
  45   45   45     Si   14  --   9.12334475E+01  1.24128502E+01  1.27486791E-01  3.01595694E+00
  46   46   46     Si   14  --   9.09986872E+01  1.26921306E+01 -7.22144638E-02  3.01895849E+00
  47   47   47     Mo   42  --   9.31656189E+01  3.94968218E+01 -1.42147212E-02  1.35411765E+01
  48   48   48     Mo   42  --   9.28872958E+01  4.02648355E+01 -2.72055355E-02  1.32818407E+01
  49   49   49     Mo   42  --   9.68644046E+01  4.01516244E+01 -2.31022567E-02  1.35921680E+01
  50   50   50     Mo   42  --   9.68117863E+01  4.08780293E+01  2.74767698E-02  1.35916316E+01
  51   51   51     Mo   42  --   9.28981945E+01  3.98592152E+01 -5.52425304E-01  1.32815716E+01
  52   52   52     Mo   42  --   9.31659034E+01  3.98194236E+01  4.83282980E-02  1.35412373E+01
------------------------------------------------------------------------------------------------
  Sum                            3.97828557E+03  3.14724763E+02 -8.97626418E-12  1.36000000E+02
```

critic2 took 4.0 s, reading the grids included, with 16 threads (AMD EPYC).

The error bar is the size of the change in each element's mean. It covers the settings, but neither the functional nor the choice of how to divide space.

| Element | First run (e) | Lighter settings (e) | ± |
| --- | --- | --- | --- |
| Si | +0.982 | +0.982 | 0.001 |
| Mo | +0.531 | +0.528 | 0.002 |
| H | -0.117 | -0.117 | 0.000 |

Hirshfeld's rule divides space otherwise. It shares the density at each point among the atoms in proportion to their free, neutral densities, and usually gives smaller charges. Here it was applied to the smooth valence density of the first run.

```
* Integrated atomic properties
# Integrable properties 1 to 4
# Id   cp   ncp   Name  Z   mult     Volume            Pop             Lap          electrons
  1    1    1      H    1   --   1.67545961E+01  1.13296147E+00  5.39061058E-01  1.12742409E+00
  2    2    2      H    1   --   2.63459913E+01  1.10794088E+00  3.07147003E-01  1.10335370E+00
  3    3    3      H    1   --   1.67489295E+01  1.13301914E+00  5.41812862E-01  1.12745306E+00
  4    4    4      H    1   --   2.66780123E+01  1.10760033E+00  3.03828169E-01  1.10302265E+00
  5    5    5      H    1   --   3.45713871E+01  1.06632120E+00  1.18149429E-01  1.05480982E+00
  6    6    6      H    1   --   1.70901255E+01  1.12943332E+00  5.24062552E-01  1.12416347E+00
  7    7    7      H    1   --   3.58803877E+01  1.06515517E+00  1.18366057E-01  1.05363140E+00
  8    8    8      H    1   --   1.70902650E+01  1.12949137E+00  5.25226376E-01  1.12417092E+00
  9    9    9      H    1   --   8.03268590E+01  9.99270045E-01  3.56758947E-03  9.99286266E-01
  10   10   10     H    1   --   8.54390262E+01  1.00019083E+00 -6.38135239E-04  1.00034568E+00
  11   11   11     H    1   --   8.42049750E+01  1.00015905E+00  1.16957708E-03  9.99928417E-01
  12   12   12     H    1   --   1.15297891E+02  1.00127976E+00  3.47718359E-04  1.00089635E+00
  13   13   13     H    1   --   1.15463876E+02  9.98599679E-01 -7.27410510E-03  9.98049133E-01
  14   14   14     H    1   --   7.99533830E+01  1.00126816E+00 -1.76195893E-03  1.00123945E+00
  15   15   15     H    1   --   9.61424195E+01  9.99364534E-01 -2.87992853E-04  9.99469708E-01
  16   16   16     H    1   --   1.01165193E+02  9.98742226E-01  9.44566191E-04  9.98250176E-01
  17   17   17     H    1   --   1.01370513E+02  1.00063080E+00  4.40624386E-03  1.00040522E+00
  18   18   18     H    1   --   9.15067763E+01  1.00028233E+00 -9.46671465E-04  1.00000706E+00
  19   19   19     H    1   --   7.97196541E+01  1.00036688E+00 -2.33313078E-03  1.00075235E+00
  20   20   20     H    1   --   7.91216478E+01  9.99214526E-01  2.52619648E-03  9.99153928E-01
  21   21   21     H    1   --   7.55306304E+01  1.00015974E+00 -2.13032271E-03  1.00009534E+00
  22   22   22     H    1   --   7.87891878E+01  9.99720884E-01  2.76611146E-03  9.99984378E-01
  23   23   23     H    1   --   7.91734594E+01  1.00029548E+00  1.87982774E-03  1.00026364E+00
  24   24   24     H    1   --   7.73972383E+01  1.00032793E+00  3.50693466E-04  1.00023215E+00
  25   25   25     H    1   --   7.78364793E+01  1.00005104E+00  1.22653966E-03  1.00012227E+00
  26   26   26     H    1   --   7.67411879E+01  9.99799922E-01 -4.89541520E-03  9.99732663E-01
  27   27   27     H    1   --   6.99304457E+01  9.97983638E-01 -1.52210460E-03  9.98010080E-01
  28   28   28     H    1   --   7.99927822E+01  1.00076178E+00 -1.22667837E-03  1.00109821E+00
  29   29   29     H    1   --   7.87196107E+01  1.00079671E+00  1.49446472E-03  1.00083094E+00
  30   30   30     H    1   --   7.31499873E+01  9.99357864E-01 -2.87242615E-03  9.99465622E-01
  31   31   31     H    1   --   7.80031363E+01  9.99092042E-01 -2.17454683E-04  9.99035288E-01
  32   32   32     H    1   --   7.62424034E+01  1.00148664E+00 -4.49581561E-03  1.00140072E+00
  33   33   33     H    1   --   7.00797583E+01  1.00277641E+00  4.94300179E-03  1.00273275E+00
  34   34   34     H    1   --   7.78444437E+01  1.00057499E+00  1.15395259E-03  1.00045039E+00
  35   35   35     H    1   --   7.26126522E+01  1.00281725E+00 -3.66791070E-03  1.00283161E+00
  36   36   36     H    1   --   7.72628530E+01  1.00065991E+00  6.50718717E-04  1.00071334E+00
  37   37   37     H    1   --   7.83779762E+01  9.98277316E-01 -6.25795980E-04  9.98215763E-01
  38   38   38     H    1   --   6.76681044E+01  1.00526542E+00 -1.04511589E-02  1.00527499E+00
  39   39   39     H    1   --   7.86614376E+01  1.00098849E+00 -2.08941365E-03  1.00094339E+00
  40   40   40     H    1   --   7.53448807E+01  9.99133184E-01 -1.74091534E-03  9.99087379E-01
  41   41   41     H    1   --   6.13272907E+01  1.00620513E+00 -1.39855779E-02  1.00610318E+00
  42   42   42     H    1   --   7.99132533E+01  9.99107788E-01  6.51161823E-04  9.99478978E-01
  43   43   43     H    1   --   5.36472427E+01  1.05273792E+00  2.90074005E-02  1.03728431E+00
  44   44   44     H    1   --   5.57022134E+01  1.05483604E+00  2.06602368E-02  1.03944110E+00
  45   45   45     Si   14  --   1.36903861E+02  1.35654746E+01  4.27506791E-01  3.98468963E+00
  46   46   46     Si   14  --   1.34913215E+02  1.40753289E+01  4.22717734E-01  3.98357603E+00
  47   47   47     Mo   42  --   9.99373752E+01  4.03767316E+01 -4.96568937E-01  1.38873749E+01
  48   48   48     Mo   42  --   1.10240922E+02  6.55699103E+01 -7.38539030E-01  1.37941301E+01
  49   49   49     Mo   42  --   1.07522841E+02  4.03481301E+01 -7.05954566E-01  1.38804651E+01
  50   50   50     Mo   42  --   1.07348245E+02  4.04136447E+01 -6.95497350E-01  1.38804195E+01
  51   51   51     Mo   42  --   1.10663505E+02  4.06174656E+01 -7.11430678E-01  1.37933993E+01
  52   52   52     Mo   42  --   9.99350371E+01  4.05761968E+01 -4.94470485E-01  1.38873040E+01
------------------------------------------------------------------------------------------------
  Sum                            3.97828557E+03  3.40537388E+02  1.80155169E-10  1.36000000E+02
```

critic2 took 15.1 s, reading the grids included, with 16 threads (AMD EPYC).

| Element | Valence | Mean N | Hirshfeld charge (e) | Bader charge (e) |
| --- | --- | --- | --- | --- |
| Si | 4 | 3.984 | +0.016 | +0.982 |
| Mo | 14 | 13.854 | +0.146 | +0.531 |
| H | 1 | 1.021 | -0.021 | -0.117 |

The nominal charges are oxidation states that were assumed with the composition, and not calculated, so they need not be this structure's. Against them the mean Bader charges are Si +0.98 for +4 (25%), Mo +0.53 for +6 (9%) and H -0.12 for -1 (12%).

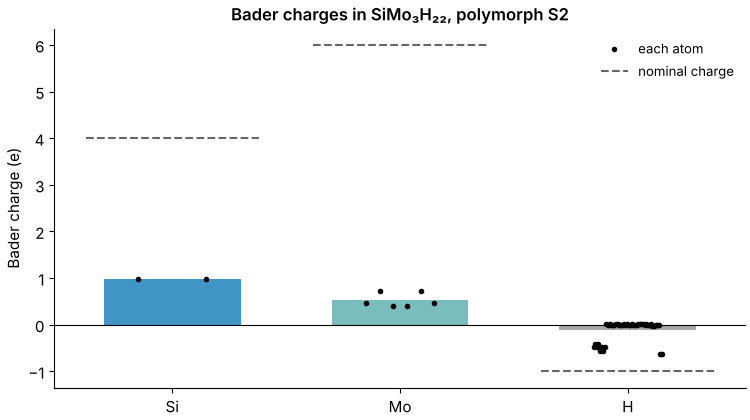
The Bader charge of each atom (dots) and each element's mean (bars), with the assumed nominal charges (dashed).

Neighbours are pairs with no third atom in the sphere that they span, and within 1.2 times either atom's nearest distance, with each distance scaled by the two covalent radii. A contact with under a fifth of the density of the densest one between the same elements is left out, as is one whose line dips twice. Along each pair's straight line the density of all electrons was interpolated, and its least value found. That lies close to the bond critical point of an unbent bond. It is low where closed shells touch, and higher where electrons are shared. Its place divides the distance into two radii.

| Pair | Distance (Å) | In the cell | Least density (e/Å³) | First radius (Å) | Second radius (Å) |
| --- | --- | --- | --- | --- | --- |
| H10–H15 | 0.743 | 1 | 1.851 | 0.37 | 0.37 |
| H11–H18 | 0.743 | 1 | 1.852 | 0.37 | 0.37 |
| H12–H17 | 0.743 | 1 | 1.854 | 0.37 | 0.37 |
| H13–H16 | 0.743 | 1 | 1.854 | 0.37 | 0.37 |
| H14–H9 | 0.743 | 1 | 1.849 | 0.37 | 0.37 |
| H19–H42 | 0.743 | 1 | 1.849 | 0.37 | 0.37 |
| H20–H39 | 0.743 | 1 | 1.849 | 0.37 | 0.37 |
| H22–H28 | 0.743 | 1 | 1.849 | 0.37 | 0.37 |
| H23–H29 | 0.743 | 1 | 1.850 | 0.37 | 0.37 |
| H25–H36 | 0.743 | 1 | 1.849 | 0.37 | 0.37 |
| H21–H31 | 0.744 | 1 | 1.846 | 0.37 | 0.37 |
| H24–H34 | 0.744 | 1 | 1.849 | 0.37 | 0.37 |
| H26–H37 | 0.744 | 1 | 1.847 | 0.37 | 0.37 |
| H32–H40 | 0.744 | 1 | 1.844 | 0.37 | 0.37 |
| H33–H35 | 0.744 | 1 | 1.846 | 0.37 | 0.37 |
| H27–H41 | 0.745 | 1 | 1.837 | 0.37 | 0.37 |
| H30–H38 | 0.745 | 1 | 1.837 | 0.37 | 0.37 |
| Si1–H44 | 1.488 | 1 | 0.846 | 0.74 | 0.74 |
| Si2–H43 | 1.488 | 1 | 0.848 | 0.74 | 0.74 |
| Si1–H7 | 1.628 | 1 | 0.605 | 0.78 | 0.85 |
| Si2–H5 | 1.629 | 1 | 0.603 | 0.78 | 0.85 |
| Si1–Mo3 | 2.480 | 2 | 0.482 | 1.17 | 1.31 |
| Si2–Mo4 | 2.480 | 1 | 0.482 | 1.17 | 1.31 |
| Si2–Mo4 | 2.481 | 1 | 0.482 | 1.17 | 1.31 |
| Mo2–H5 | 1.873 | 1 | 0.541 | 1.18 | 0.69 |
| Mo5–H7 | 1.875 | 1 | 0.539 | 1.18 | 0.69 |
| Mo3–H4 | 1.895 | 1 | 0.482 | 1.17 | 0.72 |
| Mo4–H2 | 1.895 | 1 | 0.482 | 1.17 | 0.72 |
| Mo2–H2 | 1.933 | 2 | 0.458 | 1.20 | 0.73 |
| Mo5–H4 | 1.933 | 2 | 0.458 | 1.20 | 0.73 |
| Mo2–H3 | 1.994 | 2 | 0.407 | 1.24 | 0.76 |
| Mo5–H1 | 1.994 | 2 | 0.406 | 1.24 | 0.76 |
| Mo3–H1 | 2.025 | 1 | 0.381 | 1.24 | 0.79 |
| Mo4–H3 | 2.025 | 1 | 0.381 | 1.24 | 0.79 |
| Mo1–H6 | 2.034 | 1 | 0.392 | 1.26 | 0.77 |
| Mo6–H8 | 2.034 | 1 | 0.392 | 1.26 | 0.77 |
| Mo2–H8 | 2.052 | 1 | 0.374 | 1.27 | 0.78 |
| Mo5–H6 | 2.052 | 1 | 0.374 | 1.27 | 0.78 |
| Mo3–H6 | 2.053 | 1 | 0.376 | 1.27 | 0.78 |
| Mo4–H8 | 2.053 | 2 | 0.376 | 1.27 | 0.78 |
| Mo3–H6 | 2.054 | 1 | 0.376 | 1.27 | 0.78 |
| Mo1–H8 | 2.073 | 2 | 0.369 | 1.29 | 0.79 |
| Mo1–H1 | 2.073 | 1 | 0.367 | 1.29 | 0.79 |
| Mo6–H3 | 2.073 | 2 | 0.367 | 1.29 | 0.79 |
| Mo6–H6 | 2.073 | 2 | 0.369 | 1.29 | 0.79 |
| Mo1–H1 | 2.074 | 1 | 0.367 | 1.29 | 0.79 |
| Mo6–H1 | 2.106 | 1 | 0.345 | 1.31 | 0.80 |
| Mo1–H3 | 2.107 | 1 | 0.345 | 1.31 | 0.80 |
| Mo2–Mo6 | 2.796 | 1 | 0.380 | 1.43 | 1.37 |
| Mo1–Mo5 | 2.797 | 1 | 0.379 | 1.37 | 1.43 |
| Mo1–Mo3 | 2.815 | 2 | 0.355 | 1.41 | 1.41 |
| Mo4–Mo6 | 2.816 | 2 | 0.355 | 1.41 | 1.41 |
| Mo1–Mo4 | 2.882 | 1 | 0.303 | 1.44 | 1.44 |
| Mo3–Mo6 | 2.882 | 1 | 0.303 | 1.44 | 1.44 |

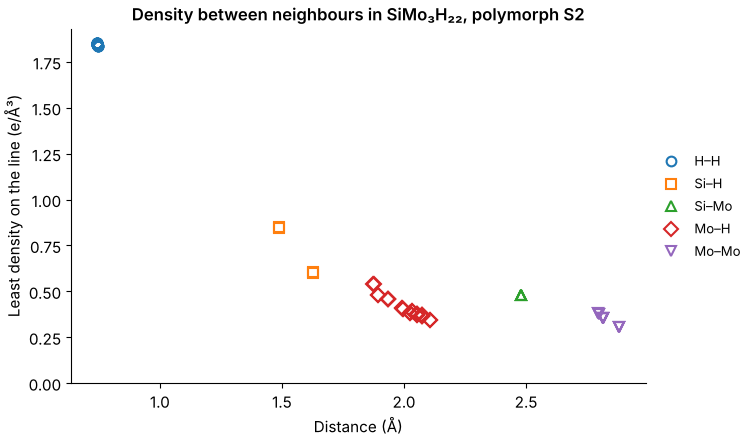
The least electron density on the straight line between each pair of neighbours, against their distance.

This is the density in e/Å³ along the densest contact of each pair of elements, against the share of the way from the first atom to the second.

| Share | H–H, 0.74 Å | Si–H, 1.49 Å | Si–Mo, 2.48 Å | Mo–H, 1.87 Å | Mo–Mo, 2.80 Å |
| --- | --- | --- | --- | --- | --- |
| 0.15 | 2.4 | 43.3 | 8.37 | 52.1 | 9.98 |
| 0.20 | 2.23 | 19.8 | 2.09 | 14 | 5.66 |
| 0.25 | 2.1 | 8.44 | 0.819 | 7.82 | 2.98 |
| 0.30 | 2 | 3.64 | 0.593 | 5.43 | 1.49 |
| 0.35 | 1.93 | 1.77 | 0.54 | 3.52 | 0.812 |
| 0.40 | 1.89 | 1.1 | 0.506 | 2.17 | 0.528 |
| 0.45 | 1.86 | 0.888 | 0.485 | 1.34 | 0.416 |
| 0.50 | 1.85 | 0.848 | 0.489 | 0.88 | 0.381 |
| 0.55 | 1.86 | 0.87 | 0.551 | 0.648 | 0.396 |
| 0.60 | 1.89 | 0.917 | 0.745 | 0.554 | 0.485 |
| 0.65 | 1.93 | 0.988 | 1.22 | 0.545 | 0.74 |
| 0.70 | 2 | 1.09 | 2.24 | 0.599 | 1.38 |
| 0.75 | 2.1 | 1.22 | 4.16 | 0.712 | 2.83 |
| 0.80 | 2.23 | 1.38 | 6.96 | 0.891 | 5.47 |
| 0.85 | 2.4 | 1.6 | 14.3 | 1.15 | 9.84 |

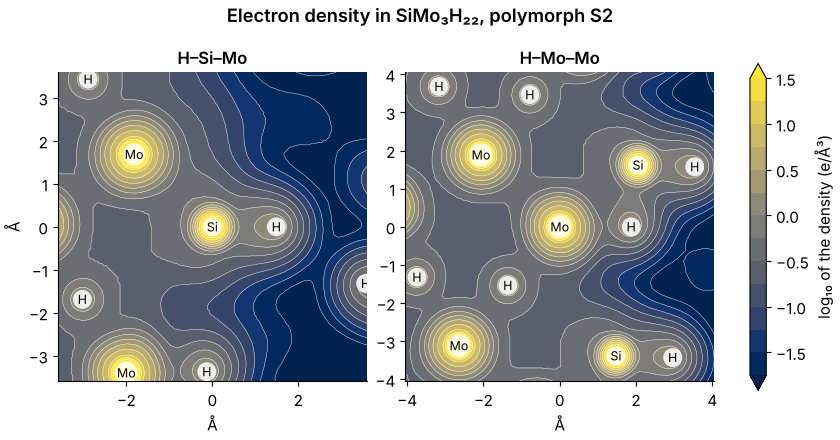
The density of all electrons in planes through H–Si–Mo and H–Mo–Mo, with contours a quarter of a decade apart. Atoms within 0.35 Å of a plane are labelled.

The electron localisation function, ELF, is near 1 where electrons pair, 0.5 in a uniform gas, and near 0 between closed shells. It was found from the smooth valence orbitals on a grid of 18×30×240 points, so it is only qualitative near a nucleus, and means nothing inside the cores. These are its values along the same lines.

| Share | H–H | Si–H | Si–Mo | Mo–H | Mo–Mo |
| --- | --- | --- | --- | --- | --- |
| 0.25 | 1.00 | 0.50 | 0.67 | 0.80 | 0.76 |
| 0.30 | 1.00 | 0.72 | 0.76 | 0.80 | 0.60 |
| 0.35 | 1.00 | 0.86 | 0.77 | 0.76 | 0.41 |
| 0.40 | 1.00 | 0.93 | 0.72 | 0.64 | 0.35 |
| 0.45 | 1.00 | 0.97 | 0.59 | 0.48 | 0.37 |
| 0.50 | 1.00 | 0.98 | 0.41 | 0.32 | 0.38 |
| 0.55 | 1.00 | 0.99 | 0.29 | 0.23 | 0.32 |
| 0.60 | 1.00 | 0.99 | 0.29 | 0.28 | 0.26 |
| 0.65 | 1.00 | 1.00 | 0.43 | 0.46 | 0.31 |
| 0.70 | 1.00 | 1.00 | 0.64 | 0.70 | 0.51 |
| 0.75 | 1.00 | 1.00 | 0.77 | 0.88 | 0.72 |

| Pair | Mean ELF where the density is least |
| --- | --- |
| H–H | 1.00 |
| Si–H | 0.92 |
| Si–Mo | 0.52 |
| Mo–H | 0.25 |
| Mo–Mo | 0.34 |

Only the outer shell of Si counts in this ELF, which raises it beside that element even where a bond is ionic. A high value there doesn't show covalent bonding.

Its maxima above 0.6 that lie over 0.45 Å from every nucleus mark bonding pairs, lone pairs, or the closed outer shell of an anion or a cation. One this close to a heavy atom can lie inside its core. In a void with almost no density the function is unreliable. Those over 0.5 Å beyond the nearest atom's covalent radius aren't listed. This is the highest beside each site.

| Nearest site | ELF | Fractional position | Distance (Å) | Next nearest | Its distance (Å) |
| --- | --- | --- | --- | --- | --- |
| H23 | 1.00 | 0.667 0.367 0.638 | 0.56 | H29 | 0.67 |
| H32 | 1.00 | 0.667 0.633 0.217 | 0.54 | H40 | 0.71 |
| H16 | 1.00 | 0.667 0.667 0.517 | 0.73 | H13 | 0.87 |
| H13 | 1.00 | 0.667 0.767 0.508 | 0.48 | H16 | 0.85 |
| H40 | 1.00 | 0.667 0.767 0.208 | 0.50 | H32 | 0.53 |
| H37 | 1.00 | 0.667 0.200 0.717 | 0.55 | H26 | 0.63 |
| H26 | 1.00 | 0.667 0.200 0.725 | 0.56 | H37 | 0.63 |
| H15 | 1.00 | 0.667 0.233 0.412 | 0.47 | H10 | 0.62 |
| H35 | 1.00 | 0.667 0.167 0.792 | 0.46 | H33 | 0.57 |
| H29 | 1.00 | 0.667 0.200 0.646 | 0.54 | H23 | 0.57 |
| H10 | 1.00 | 0.667 0.267 0.408 | 0.48 | H15 | 0.59 |
| H22 | 1.00 | 0.722 0.267 0.321 | 0.62 | H28 | 0.63 |
| H28 | 1.00 | 0.722 0.267 0.325 | 0.57 | H22 | 0.69 |
| H25 | 1.00 | 0.500 0.733 0.288 | 0.47 | H36 | 0.48 |
| H36 | 1.00 | 0.500 0.767 0.279 | 0.51 | H25 | 0.66 |
| H18 | 1.00 | 0.556 0.300 0.567 | 0.46 | H11 | 0.65 |

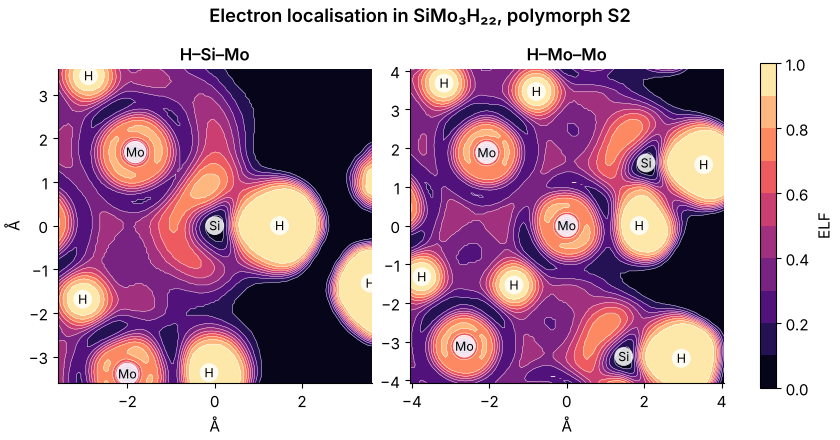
The electron localisation function of the valence electrons in planes through H–Si–Mo and H–Mo–Mo. Atoms within 0.35 Å of a plane are labelled, and values inside their cores mean nothing. Any specks or ragged edges where the density is low are numerical noise.

VASP averages an electron's electrostatic energy in the smooth density over a small sphere round each nucleus. Between atoms of one element, a lower energy tends to bind the core electrons more tightly. It isn't a core level, which also feels exchange and correlation, and the true shape of the atom's own shells inside its sphere. So calculated core levels can split by more or less. These are VASP's values in eV, with the atoms in order of atomic number.

```
 average (electrostatic) potential at core
       1 -37.8197       2 -37.0076       3 -37.8223       4 -36.9997       5 -36.8036
       6 -37.6705       7 -36.7828       8 -37.6705       9 -36.5936      10 -36.5562
      11 -36.6651      12 -36.5482      13 -36.6840      14 -36.5980      15 -36.5520
      16 -36.6799      17 -36.5445      18 -36.6664      19 -36.5489      20 -36.6245
      21 -36.6381      22 -36.4895      23 -36.5705      24 -36.4980      25 -36.4815
      26 -36.6976      27 -36.5496      28 -36.4899      29 -36.5714      30 -36.5526
      31 -36.6350      32 -36.5586      33 -36.5479      34 -36.4977      35 -36.5511
      36 -36.4821      37 -36.6930      38 -36.5656      39 -36.6286      40 -36.5563
      41 -36.5720      42 -36.5467      43 -36.1549      44 -36.1871      45 -92.0970
      46 -92.0921      47-112.7258      48-113.1995      49-112.7490      50-112.7505
      51-113.1996      52-112.7264
```

| Site | Energy at the core (eV) | Below the element's mean (eV) | Madelung potential of the Bader charges (V) | Of the nominal charges (V) |
| --- | --- | --- | --- | --- |
| Si1 | -92.097 | 0.00 | -3.91 | +817.59 |
| Si2 | -92.092 | 0.00 | -3.88 | +802.13 |
| Mo1 | -112.726 | -0.17 | +7.88 | +1230.27 |
| Mo2 | -113.200 | +0.31 | +3.14 | +1077.90 |
| Mo3 | -112.749 | -0.14 | +8.35 | +1098.70 |
| Mo4 | -112.751 | -0.14 | +8.34 | +1090.28 |
| Mo5 | -113.200 | +0.31 | +3.14 | +1086.33 |
| Mo6 | -112.726 | -0.17 | +7.88 | +1230.04 |
| H1 | -37.820 | +1.13 | +19.65 | +1278.29 |
| H2 | -37.008 | +0.31 | +13.32 | +1025.69 |
| H3 | -37.822 | +1.13 | +19.65 | +1273.78 |
| H4 | -37.000 | +0.31 | +13.30 | +1037.21 |
| H5 | -36.804 | +0.11 | +11.87 | +847.80 |
| H6 | -37.670 | +0.98 | +18.92 | +1281.72 |
| H7 | -36.783 | +0.09 | +11.83 | +862.49 |
| H8 | -37.670 | +0.98 | +18.91 | +1277.49 |
| H9 | -36.594 | -0.10 | -3.89 | -555.58 |
| H10 | -36.556 | -0.14 | -3.76 | -752.44 |
| H11 | -36.665 | -0.03 | -3.90 | -823.86 |
| H12 | -36.548 | -0.15 | -3.90 | -831.18 |
| H13 | -36.684 | -0.01 | -3.70 | -856.22 |
| H14 | -36.598 | -0.10 | -3.64 | -508.31 |
| H15 | -36.552 | -0.14 | -4.09 | -771.23 |
| H16 | -36.680 | -0.01 | -3.87 | -854.43 |
| H17 | -36.544 | -0.15 | -3.83 | -817.15 |
| H18 | -36.666 | -0.03 | -3.59 | -832.31 |
| H19 | -36.549 | -0.15 | – | -683.44 |
| H20 | -36.624 | -0.07 | -4.08 | -761.09 |
| H21 | -36.638 | -0.06 | -3.61 | -118.07 |
| H22 | -36.489 | -0.20 | -4.15 | -506.51 |
| H23 | -36.571 | -0.12 | -3.47 | -650.05 |
| H24 | -36.498 | -0.20 | -3.63 | -183.27 |
| H25 | -36.481 | -0.21 | -4.25 | -404.11 |
| H26 | -36.698 | 0.00 | -3.66 | -349.43 |
| H27 | -36.550 | -0.14 | -2.88 | +326.44 |
| H28 | -36.490 | -0.20 | -3.82 | -554.45 |
| H29 | -36.571 | -0.12 | -3.97 | -692.98 |
| H30 | -36.553 | -0.14 | -3.27 | +351.14 |
| H31 | -36.635 | -0.06 | -4.02 | -137.62 |
| H32 | -36.559 | -0.14 | -4.44 | +94.93 |
| H33 | -36.548 | -0.15 | -4.09 | +129.82 |
| H34 | -36.498 | -0.20 | -4.25 | -124.78 |
| H35 | -36.551 | -0.14 | -3.98 | +24.42 |
| H36 | -36.482 | -0.21 | -3.74 | -344.32 |
| H37 | -36.693 | 0.00 | -3.99 | -381.03 |
| H38 | -36.566 | -0.13 | -2.06 | +424.82 |
| H39 | -36.629 | -0.07 | -3.35 | -781.77 |
| H40 | -36.556 | -0.14 | -3.72 | +16.03 |
| H41 | -36.572 | -0.12 | -2.06 | +444.04 |
| H42 | -36.547 | -0.15 | -3.95 | -659.70 |
| H43 | -36.155 | -0.54 | +7.61 | +554.60 |
| H44 | -36.187 | -0.51 | +7.59 | +574.61 |

The Madelung potentials are Ewald sums over point charges at the other nuclei. A higher one binds electrons more tightly, but it leaves out the atom's own charge and the shapes of its neighbours, so it need not follow small shifts. Their energy, E = ½ Σ qV, is -0.58 eV per atom with the Bader charges and 485.29 with the nominal ones.

## Optical properties of SiMo3H22 in polymorph S2

It is one ordered structure, in space group P1.

#### Set-up

The cell has 52 atoms, and these vectors in Å, which fix the axes x, y and z and all fractional coordinates: a₁ = (2.9520, -0.0001, -0.0001); a₂ = (0.0000, 5.0334, 0.0009); a₃ = (0.6572, 0.4218, 39.6758). The ground state is that of r²SCAN+rVV10 in VASP, at 600 eV on an 11×7×1 mesh, with 136 valence electrons.

```
       N       E                     dE             d eps       ncg     rms          rms(c)
DAV:   1    -0.327518070382E+03   -0.32752E+03   -0.45283E+00 11720   0.112E+01    0.401E+00
DAV:   2    -0.328942377619E+03   -0.14243E+01   -0.20903E+01 14152   0.150E+01    0.752E+00
DAV:   3    -0.326850556824E+03    0.20918E+01   -0.78241E+00 14496   0.801E+00    0.190E+00
DAV:   4    -0.327008841981E+03   -0.15829E+00   -0.44855E-01 14504   0.334E+00    0.168E+00
DAV:   5    -0.326992046638E+03    0.16795E-01   -0.81811E-02 14384   0.162E+00    0.978E-01
DAV:   6    -0.326987884029E+03    0.41626E-02   -0.16070E-02 13848   0.703E-01    0.394E-01
DAV:   7    -0.326987214131E+03    0.66990E-03   -0.15258E-02 14272   0.850E-01    0.347E-01
DAV:   8    -0.326983301403E+03    0.39127E-02   -0.89893E-03 14216   0.632E-01    0.106E-01
DAV:   9    -0.326981872253E+03    0.14292E-02   -0.11300E-03 13536   0.184E-01    0.748E-02
DAV:  10    -0.326980222416E+03    0.16498E-02   -0.56529E-04 14008   0.205E-01    0.732E-02
DAV:  11    -0.326978291965E+03    0.19305E-02   -0.49555E-04 13208   0.192E-01    0.604E-02
DAV:  12    -0.326976774031E+03    0.15179E-02   -0.38387E-04 12112   0.130E-01    0.470E-02
DAV:  13    -0.326975115847E+03    0.16582E-02   -0.51627E-04 12576   0.192E-01    0.533E-02
DAV:  14    -0.326973669804E+03    0.14460E-02   -0.69566E-04 12200   0.210E-01    0.305E-02
DAV:  15    -0.326972789897E+03    0.87991E-03   -0.69388E-04 12064   0.131E-01    0.245E-02
DAV:  16    -0.326972145377E+03    0.64452E-03   -0.36364E-04  9976   0.106E-01    0.224E-02
DAV:  17    -0.326971186438E+03    0.95894E-03   -0.23519E-04 11328   0.128E-01    0.226E-02
DAV:  18    -0.326970833680E+03    0.35276E-03   -0.49338E-04  9560   0.832E-02    0.210E-02
DAV:  19    -0.326970289665E+03    0.54401E-03   -0.98499E-05  9768   0.985E-02    0.182E-02
DAV:  20    -0.326969659678E+03    0.62999E-03   -0.14178E-04 10072   0.143E-01    0.189E-02
DAV:  21    -0.326969425947E+03    0.23373E-03   -0.36593E-04  9144   0.918E-02    0.131E-02
DAV:  22    -0.326969208392E+03    0.21756E-03   -0.12401E-04  9096   0.886E-02    0.112E-02
DAV:  23    -0.326969123865E+03    0.84527E-04   -0.17454E-04  8592   0.788E-02    0.103E-02
DAV:  24    -0.326969164645E+03   -0.40780E-04   -0.52336E-04  7984   0.479E-02    0.117E-02
DAV:  25    -0.326969176826E+03   -0.12181E-04   -0.76876E-05  9208   0.188E-02
   1 F= -.32696918E+03 E0= -.32695520E+03  d E =-.279597E-01
```

Its density was then held while many empty bands were found on other meshes. ε₂ is the sum of the squared dipoles of all the vertical transitions at each energy, broadened by Gaussians of 0.2 eV, and ε₁ follows from it by the Kramers–Kronig relation. This treats electrons and holes as independent, so it has no excitons, no local fields and no transitions that need a phonon. These are the optical run's main settings.

```
ENCUT = 600
NBANDS = 241
ISMEAR = 0
SIGMA = 0.2
METAGGA = R2SCAN
LUSE_VDW = True
BPARAM = 11.95
CPARAM = 0.0093
ICHARG = 11
LOPTICS = True
OMEGAMAX = 120
NEDOS = 12001
CSHIFT = 0.01
```

#### Convergence

Bands cross the Fermi level, so there is no gap, and the free electrons screen light with a plasma energy ωp, which their velocities at the Fermi level set. The run has no spin. Magnetic order or a larger cell, which it doesn't allow, could open a gap. A run is complete up to its top band's lowest level, measured from the Fermi level, and VASP rounds the number of bands up to suit its processors.

On the 11×7×2 mesh VASP gives this tensor of ωp², in eV²:

```
 plasma frequency squared (from intraband transitions)
       3.557      -0.000      -0.000
      -0.000       2.617       0.000
      -0.000       0.000       0.000
```

On the 12×7×2 mesh VASP gives this tensor of ωp², in eV²:

```
 plasma frequency squared (from intraband transitions)
       4.052      -0.001      -0.000
      -0.001       2.625       0.000
      -0.000       0.000       0.000
```

On the 13×8×2 mesh VASP gives this tensor of ωp², in eV²:

```
 plasma frequency squared (from intraband transitions)
       4.023      -0.000      -0.000
      -0.000       2.688       0.000
      -0.000       0.000       0.000
```

| Mesh | Distinct points | Bands | Complete to (eV) | ωp² along x (eV²) | Along y | Along z |
| --- | --- | --- | --- | --- | --- | --- |
| 11×7×2 | 78 | 256 | 24.76 | 3.56 | 2.62 | 0.00 |
| 12×7×2 | 86 | 256 | 24.74 | 4.05 | 2.62 | 0.00 |
| 13×8×2 | 106 | 256 | 24.69 | 4.02 | 2.69 | 0.00 |

A metal's sums are rough, so the meshes are averaged. The free electrons add −ωp² / (ω (ω + iγ)) to the tensor, with an assumed damping γ of 0.1 eV. VASP's mean ωp² is 2.174 eV², whose root is 1.47 eV.

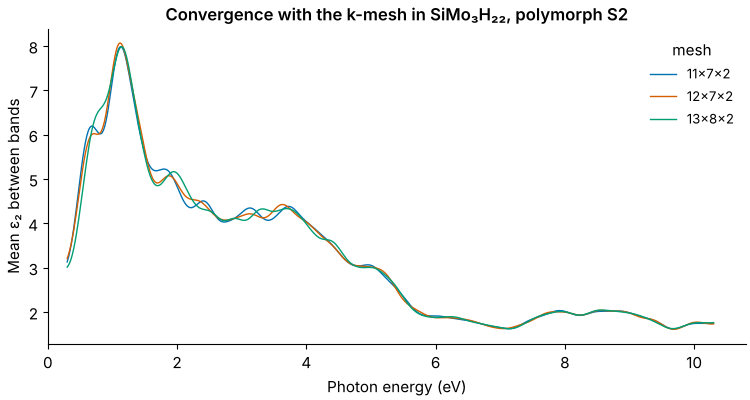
The mean ε₂ of transitions between bands on each k-mesh, as calculated, with no shift and no further smoothing.

#### The spectrum

 These are rows of VASP's imaginary part, every 0.1 eV and then every 0.5, on the 13×8×2 mesh, which has only the transitions between bands.

```
  frequency dependent IMAGINARY DIELECTRIC FUNCTION (independent particle, no local field effects) density-density
     E(ev)      X         Y         Z
    0.100000    3.440534    2.306971    0.232808
    0.200000    5.049283    3.024694    0.491680
    0.300000    5.339649    2.924991    0.769605
    0.400000    5.664886    3.456515    1.143685
    0.500000    6.178685    4.863909    1.917189
    0.600000    6.419148    6.423307    3.338137
    0.700000    6.302710    7.357316    4.981017
    0.800000    6.070021    7.632827    5.978154
    0.900000    6.179358    7.977384    6.190954
    1.000000    7.018930    8.703646    6.281052
    1.100000    8.094844    9.125363    6.522928
    1.200000    8.168923    8.715760    6.669234
    1.300000    6.904031    7.879504    6.642285
    1.400000    5.321643    7.088061    6.415008
    1.500000    4.268268    6.345887    5.954447
    1.600000    3.766394    5.706940    5.564410
    1.700000    3.707105    5.368051    5.468285
    1.800000    4.119972    5.345412    5.426414
    1.900000    4.796950    5.445111    5.172681
    2.000000    5.258644    5.425964    4.706219
    2.100000    5.299767    5.223244    4.192241
    2.200000    5.150217    4.947537    3.754678
    2.300000    5.029865    4.764134    3.418524
    2.400000    4.971159    4.780505    3.200803
    2.500000    4.926082    4.862456    3.056944
    2.600000    4.793968    4.769811    2.968671
    2.700000    4.595989    4.528555    3.085967
    2.800000    4.482204    4.325648    3.432421
    2.900000    4.389148    4.201155    3.743910
    3.000000    4.191756    4.165460    3.864313
    3.100000    4.083209    4.323347    3.873849
    3.200000    4.210217    4.622800    3.847266
    3.300000    4.364291    4.795827    3.806928
    3.400000    4.415742    4.733850    3.746310
    3.500000    4.516491    4.643440    3.642472
    3.600000    4.706828    4.662027    3.540956
    3.700000    4.842386    4.652709    3.500785
    3.800000    4.849097    4.532297    3.475249
    3.900000    4.716466    4.355402    3.413447
    4.000000    4.444633    4.123761    3.388270
    4.100000    4.097543    3.839555    3.473347
    4.200000    3.796278    3.595651    3.632085
    4.300000    3.604727    3.488366    3.806197
    4.400000    3.421823    3.435175    3.925782
    4.500000    3.173879    3.247637    3.914983
    4.600000    2.963700    2.922336    3.826974
    4.700000    2.858824    2.624047    3.777892
    4.800000    2.826044    2.447787    3.774379
    4.900000    2.849241    2.373346    3.780518
    5.000000    2.893231    2.348913    3.772504
    5.100000    2.885013    2.321428    3.680678
    5.200000    2.840753    2.272423    3.466292
    5.300000    2.802342    2.224165    3.157150
    5.400000    2.690051    2.169971    2.799726
    5.500000    2.482838    2.079027    2.446491
    5.600000    2.318310    1.942467    2.143256
    5.700000    2.271200    1.778692    1.940496
    5.800000    2.265172    1.634056    1.867653
    5.900000    2.215804    1.549603    1.897819
    6.000000    2.140515    1.520805    1.971487
    6.100000    2.091264    1.526000    2.035417
    6.200000    2.066750    1.562833    2.051894
    6.300000    2.037257    1.610636    2.012539
    6.400000    1.980335    1.614559    1.963382
    6.500000    1.902100    1.554041    1.959812
    6.600000    1.834275    1.465963    1.996634
    6.700000    1.799229    1.395951    2.011806
    6.800000    1.791960    1.364369    1.966108
    6.900000    1.782504    1.363144    1.889754
    7.000000    1.749116    1.375164    1.820274
    7.100000    1.703694    1.400325    1.770037
    7.200000    1.666788    1.455804    1.769829
    7.300000    1.638806    1.544297    1.856253
    7.400000    1.611547    1.627119    2.036162
    7.500000    1.583672    1.652939    2.287375
    7.600000    1.551674    1.616556    2.552321
    7.700000    1.518294    1.570972    2.758759
    7.800000    1.510087    1.588391    2.851725
    7.900000    1.541126    1.693981    2.792691
    8.000000    1.574671    1.819086    2.618817
    8.100000    1.572216    1.865343    2.462323
    8.200000    1.549834    1.828076    2.418322
    8.300000    1.546191    1.790937    2.489153
    8.400000    1.565180    1.803628    2.612289
    8.500000    1.580925    1.859303    2.669319
    8.600000    1.580008    1.955135    2.592837
    8.700000    1.572430    2.066610    2.452422
    8.800000    1.570562    2.141136    2.334679
    8.900000    1.577363    2.171907    2.243636
    9.000000    1.587044    2.172539    2.167724
    9.100000    1.581499    2.124499    2.123641
    9.200000    1.545799    2.022164    2.120904
    9.300000    1.493117    1.897768    2.125462
    9.400000    1.451719    1.785852    2.074323
    9.500000    1.432890    1.696696    1.957436
    9.600000    1.418893    1.638488    1.855731
    9.700000    1.395761    1.641676    1.842724
    9.800000    1.386441    1.710018    1.893746
    9.900000    1.420726    1.785421    1.941702
   10.000000    1.487753    1.809714    1.956196
   10.100000    1.550189    1.783090    1.943492
   10.200000    1.597271    1.746878    1.921068
   10.300000    1.641160    1.736370    1.906432
   10.500000    1.750008    1.853761    1.992311
   11.000000    3.062592    3.494169    3.169661
   11.500000    3.244001    3.649929    3.115473
   12.000000    2.837295    2.298138    2.356765
   12.500000    2.022324    1.756884    1.685408
   13.000000    1.348150    1.434319    1.377428
   13.500000    1.010953    1.162225    1.175551
   14.000000    1.006379    1.119513    1.113351
   14.500000    0.990244    1.025487    1.020302
   15.000000    0.963276    0.932839    0.912234
   15.500000    0.931565    0.838025    0.795200
   16.000000    0.840846    0.781346    0.728439
   16.500000    0.800591    0.783856    0.731087
   17.000000    0.740483    0.767532    0.730021
   17.500000    0.694835    0.690541    0.680123
   18.000000    0.641617    0.629415    0.650719
   18.500000    0.573606    0.570236    0.564333
   19.000000    0.502816    0.510996    0.502577
   19.500000    0.457725    0.508554    0.476193
   20.000000    0.422942    0.448244    0.423480
   20.500000    0.370401    0.398426    0.382241
   21.000000    0.324510    0.345649    0.346346
   21.500000    0.277821    0.296653    0.319289
   22.000000    0.250149    0.260921    0.306860
   22.500000    0.239004    0.231382    0.274120
   23.000000    0.236412    0.215628    0.241767
   23.500000    0.233746    0.209392    0.217863
   24.000000    0.225791    0.199271    0.195788
   24.500000    0.210289    0.178997    0.177835
```

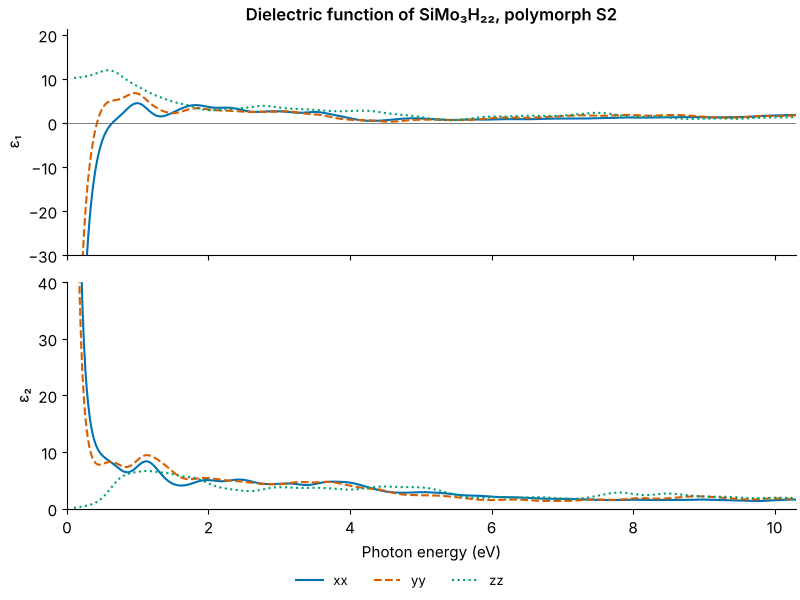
The real (top) and imaginary (bottom) diagonal parts of the dielectric tensor from independent transitions in r²SCAN+rVV10, with the free electrons' term. It is drawn from 0.1 eV, with the scales cut.

The table gives the tensor that results, in the axes above, each value as a mean over 0.02 eV. The complex index is n + ik = √ε, the absorption coefficient is α = 4πk/λ, and the reflectance face on is |(√ε − 1)/(√ε + 1)|². In the table n, k and α are those of the mean of the tensor's diagonal, and R is the mean over its three principal polarisations.

| Energy (eV) | ε₁ xx | ε₁ yy | ε₁ zz | ε₂ xx | ε₂ yy | ε₂ zz | n | k | α (1/µm) | R (%) |
| --- | --- | --- | --- | --- | --- | --- | --- | --- | --- | --- |
| 0.2 | -63.03 | -38.77 | 10.39 | 43.86 | 29.40 | 0.35 | 2.080 | 5.899 | 11.96 | 66.2 |
| 0.3 | -25.89 | -12.65 | 10.70 | 18.42 | 12.06 | 0.60 | 1.521 | 3.406 | 10.36 | 60.2 |
| 0.4 | -10.86 | -1.60 | 11.19 | 11.55 | 8.12 | 1.05 | 1.802 | 1.917 | 7.77 | 47.1 |
| 0.5 | -3.95 | 3.29 | 11.74 | 9.40 | 7.88 | 1.92 | 2.354 | 1.359 | 6.89 | 38.3 |
| 0.6 | -0.76 | 4.90 | 11.95 | 8.42 | 8.26 | 3.31 | 2.638 | 1.263 | 7.68 | 35.2 |
| 0.7 | 0.91 | 5.24 | 11.41 | 7.46 | 8.00 | 4.82 | 2.720 | 1.243 | 8.82 | 33.0 |
| 0.8 | 2.40 | 5.78 | 10.30 | 6.59 | 7.43 | 5.83 | 2.757 | 1.200 | 9.73 | 30.8 |
| 0.9 | 3.89 | 6.61 | 9.21 | 6.57 | 7.60 | 6.27 | 2.832 | 1.203 | 10.97 | 30.4 |
| 1.0 | 4.50 | 6.68 | 8.32 | 7.51 | 8.63 | 6.51 | 2.869 | 1.316 | 13.34 | 31.7 |
| 1.1 | 3.68 | 5.60 | 7.45 | 8.33 | 9.41 | 6.66 | 2.778 | 1.464 | 16.32 | 32.8 |
| 1.2 | 2.27 | 4.19 | 6.63 | 7.93 | 9.25 | 6.61 | 2.590 | 1.531 | 18.62 | 32.7 |
| 1.3 | 1.53 | 3.15 | 5.97 | 6.57 | 8.52 | 6.47 | 2.405 | 1.494 | 19.69 | 31.3 |
| 1.4 | 1.73 | 2.47 | 5.37 | 5.22 | 7.57 | 6.32 | 2.271 | 1.403 | 19.90 | 28.9 |
| 1.5 | 2.41 | 2.24 | 4.82 | 4.39 | 6.50 | 6.07 | 2.194 | 1.288 | 19.58 | 26.2 |
| 1.6 | 3.17 | 2.51 | 4.43 | 4.09 | 5.62 | 5.80 | 2.184 | 1.183 | 19.19 | 24.4 |
| 1.7 | 3.78 | 3.00 | 4.08 | 4.22 | 5.23 | 5.63 | 2.216 | 1.134 | 19.55 | 23.8 |
| 1.8 | 4.06 | 3.32 | 3.62 | 4.60 | 5.27 | 5.44 | 2.230 | 1.145 | 20.88 | 24.1 |
| 1.9 | 3.94 | 3.30 | 3.15 | 4.97 | 5.42 | 5.03 | 2.198 | 1.169 | 22.52 | 24.2 |
| 2.0 | 3.63 | 3.09 | 2.91 | 5.05 | 5.40 | 4.48 | 2.137 | 1.165 | 23.61 | 23.7 |
| 2.1 | 3.46 | 2.91 | 2.92 | 4.91 | 5.25 | 3.98 | 2.091 | 1.128 | 24.00 | 22.7 |
| 2.2 | 3.49 | 2.83 | 3.05 | 4.85 | 5.08 | 3.66 | 2.076 | 1.090 | 24.31 | 22.0 |
| 2.3 | 3.47 | 2.78 | 3.18 | 4.98 | 4.96 | 3.46 | 2.074 | 1.077 | 25.11 | 21.8 |
| 2.4 | 3.22 | 2.69 | 3.28 | 5.14 | 4.88 | 3.30 | 2.057 | 1.079 | 26.26 | 21.7 |
| 2.5 | 2.85 | 2.57 | 3.42 | 5.09 | 4.76 | 3.17 | 2.024 | 1.072 | 27.17 | 21.5 |
| 2.6 | 2.58 | 2.51 | 3.63 | 4.83 | 4.60 | 3.11 | 1.999 | 1.045 | 27.54 | 21.0 |
| 2.7 | 2.53 | 2.51 | 3.84 | 4.53 | 4.46 | 3.23 | 1.999 | 1.019 | 27.88 | 20.7 |
| 2.8 | 2.61 | 2.52 | 3.89 | 4.38 | 4.37 | 3.50 | 2.010 | 1.015 | 28.80 | 20.7 |
| 2.9 | 2.67 | 2.56 | 3.74 | 4.35 | 4.30 | 3.72 | 2.011 | 1.026 | 30.15 | 20.7 |
| 3.0 | 2.66 | 2.63 | 3.52 | 4.40 | 4.31 | 3.80 | 2.005 | 1.040 | 31.61 | 20.8 |
| 3.1 | 2.56 | 2.67 | 3.33 | 4.46 | 4.44 | 3.77 | 1.994 | 1.059 | 33.27 | 21.0 |
| 3.2 | 2.39 | 2.55 | 3.21 | 4.41 | 4.62 | 3.70 | 1.970 | 1.078 | 34.96 | 21.2 |
| 3.3 | 2.32 | 2.30 | 3.17 | 4.25 | 4.71 | 3.66 | 1.942 | 1.083 | 36.24 | 21.1 |
| 3.4 | 2.43 | 2.08 | 3.12 | 4.19 | 4.67 | 3.68 | 1.928 | 1.084 | 37.35 | 21.1 |
| 3.5 | 2.52 | 1.96 | 3.00 | 4.35 | 4.64 | 3.71 | 1.924 | 1.100 | 39.03 | 21.3 |
| 3.6 | 2.39 | 1.79 | 2.86 | 4.61 | 4.71 | 3.68 | 1.907 | 1.136 | 41.45 | 21.8 |
| 3.7 | 2.09 | 1.47 | 2.75 | 4.76 | 4.74 | 3.61 | 1.865 | 1.172 | 43.94 | 22.3 |
| 3.8 | 1.76 | 1.13 | 2.68 | 4.78 | 4.59 | 3.52 | 1.807 | 1.188 | 45.77 | 22.5 |
| 3.9 | 1.44 | 0.88 | 2.67 | 4.73 | 4.33 | 3.42 | 1.753 | 1.187 | 46.92 | 22.5 |
| 4.0 | 1.09 | 0.74 | 2.73 | 4.61 | 4.07 | 3.38 | 1.706 | 1.178 | 47.77 | 22.4 |
| 4.1 | 0.76 | 0.67 | 2.80 | 4.35 | 3.84 | 3.45 | 1.664 | 1.165 | 48.42 | 22.3 |
| 4.2 | 0.56 | 0.65 | 2.80 | 3.99 | 3.66 | 3.58 | 1.629 | 1.149 | 48.90 | 22.0 |
| 4.3 | 0.49 | 0.59 | 2.71 | 3.63 | 3.54 | 3.75 | 1.601 | 1.138 | 49.59 | 21.8 |
| 4.4 | 0.53 | 0.46 | 2.51 | 3.31 | 3.41 | 3.90 | 1.564 | 1.132 | 50.47 | 21.5 |
| 4.5 | 0.63 | 0.32 | 2.26 | 3.05 | 3.16 | 3.92 | 1.520 | 1.112 | 50.71 | 20.9 |
| 4.6 | 0.79 | 0.31 | 2.07 | 2.89 | 2.84 | 3.87 | 1.488 | 1.075 | 50.13 | 19.8 |
| 4.7 | 0.94 | 0.44 | 1.93 | 2.83 | 2.58 | 3.83 | 1.479 | 1.042 | 49.62 | 18.7 |
| 4.8 | 1.04 | 0.60 | 1.78 | 2.83 | 2.46 | 3.81 | 1.480 | 1.025 | 49.88 | 18.1 |
| 4.9 | 1.08 | 0.71 | 1.60 | 2.88 | 2.41 | 3.81 | 1.477 | 1.027 | 50.98 | 17.9 |
| 5.0 | 1.03 | 0.76 | 1.35 | 2.92 | 2.39 | 3.77 | 1.458 | 1.038 | 52.59 | 18.0 |
| 5.1 | 0.94 | 0.78 | 1.07 | 2.90 | 2.37 | 3.65 | 1.422 | 1.045 | 54.00 | 18.1 |
| 5.2 | 0.86 | 0.76 | 0.83 | 2.84 | 2.33 | 3.41 | 1.377 | 1.039 | 54.75 | 18.0 |
| 5.3 | 0.78 | 0.72 | 0.67 | 2.76 | 2.27 | 3.10 | 1.328 | 1.020 | 54.80 | 17.7 |
| 5.4 | 0.72 | 0.68 | 0.62 | 2.64 | 2.17 | 2.76 | 1.281 | 0.985 | 53.91 | 17.0 |
| 5.5 | 0.71 | 0.66 | 0.66 | 2.49 | 2.04 | 2.44 | 1.245 | 0.933 | 52.02 | 15.7 |
| 5.6 | 0.76 | 0.68 | 0.80 | 2.37 | 1.91 | 2.17 | 1.229 | 0.875 | 49.65 | 14.3 |
| 5.7 | 0.81 | 0.72 | 1.00 | 2.33 | 1.76 | 1.98 | 1.232 | 0.821 | 47.43 | 12.9 |
| 5.8 | 0.80 | 0.82 | 1.23 | 2.30 | 1.62 | 1.91 | 1.248 | 0.779 | 45.78 | 11.9 |
| 5.9 | 0.78 | 0.96 | 1.40 | 2.23 | 1.53 | 1.95 | 1.268 | 0.750 | 44.84 | 11.3 |
| 6.0 | 0.80 | 1.10 | 1.47 | 2.13 | 1.52 | 2.01 | 1.288 | 0.733 | 44.58 | 10.9 |
| 6.1 | 0.85 | 1.19 | 1.47 | 2.07 | 1.56 | 2.04 | 1.302 | 0.724 | 44.78 | 10.7 |
| 6.2 | 0.89 | 1.24 | 1.47 | 2.05 | 1.60 | 2.00 | 1.309 | 0.719 | 45.16 | 10.6 |
| 6.3 | 0.89 | 1.23 | 1.52 | 2.03 | 1.63 | 1.94 | 1.311 | 0.712 | 45.47 | 10.5 |
| 6.4 | 0.87 | 1.19 | 1.61 | 1.99 | 1.61 | 1.93 | 1.311 | 0.703 | 45.62 | 10.4 |
| 6.5 | 0.86 | 1.18 | 1.67 | 1.92 | 1.53 | 1.98 | 1.310 | 0.692 | 45.58 | 10.2 |
| 6.6 | 0.88 | 1.23 | 1.65 | 1.85 | 1.45 | 2.04 | 1.310 | 0.678 | 45.36 | 9.8 |
| 6.7 | 0.93 | 1.31 | 1.60 | 1.79 | 1.39 | 2.03 | 1.312 | 0.662 | 44.95 | 9.4 |
| 6.8 | 0.98 | 1.40 | 1.58 | 1.76 | 1.37 | 1.97 | 1.317 | 0.644 | 44.42 | 9.1 |
| 6.9 | 1.01 | 1.48 | 1.61 | 1.76 | 1.37 | 1.88 | 1.327 | 0.628 | 43.93 | 8.8 |
| 7.0 | 1.02 | 1.56 | 1.69 | 1.75 | 1.37 | 1.80 | 1.340 | 0.612 | 43.45 | 8.7 |
| 7.1 | 1.02 | 1.64 | 1.81 | 1.73 | 1.39 | 1.76 | 1.360 | 0.598 | 43.05 | 8.6 |
| 7.2 | 1.02 | 1.73 | 1.97 | 1.69 | 1.46 | 1.77 | 1.387 | 0.592 | 43.19 | 8.7 |
| 7.3 | 1.03 | 1.76 | 2.14 | 1.65 | 1.57 | 1.86 | 1.414 | 0.599 | 44.30 | 9.0 |
| 7.4 | 1.05 | 1.72 | 2.27 | 1.60 | 1.64 | 2.05 | 1.434 | 0.615 | 46.12 | 9.3 |
| 7.5 | 1.09 | 1.66 | 2.31 | 1.56 | 1.65 | 2.29 | 1.446 | 0.634 | 48.22 | 9.6 |
| 7.6 | 1.14 | 1.65 | 2.24 | 1.54 | 1.60 | 2.56 | 1.451 | 0.655 | 50.43 | 9.9 |
| 7.7 | 1.18 | 1.71 | 2.04 | 1.53 | 1.57 | 2.77 | 1.449 | 0.675 | 52.65 | 10.1 |
| 7.8 | 1.23 | 1.80 | 1.77 | 1.54 | 1.60 | 2.85 | 1.441 | 0.692 | 54.71 | 10.4 |
| 7.9 | 1.26 | 1.85 | 1.51 | 1.57 | 1.70 | 2.78 | 1.428 | 0.706 | 56.50 | 10.7 |
| 8.0 | 1.25 | 1.83 | 1.37 | 1.59 | 1.82 | 2.61 | 1.410 | 0.711 | 57.65 | 10.8 |
| 8.1 | 1.23 | 1.73 | 1.38 | 1.58 | 1.86 | 2.45 | 1.395 | 0.705 | 57.85 | 10.5 |
| 8.2 | 1.24 | 1.67 | 1.47 | 1.55 | 1.83 | 2.41 | 1.393 | 0.693 | 57.58 | 10.2 |
| 8.3 | 1.27 | 1.69 | 1.52 | 1.54 | 1.78 | 2.50 | 1.404 | 0.691 | 58.11 | 10.2 |
| 8.4 | 1.30 | 1.75 | 1.44 | 1.55 | 1.78 | 2.63 | 1.412 | 0.704 | 59.95 | 10.5 |
| 8.5 | 1.30 | 1.80 | 1.26 | 1.55 | 1.84 | 2.68 | 1.405 | 0.721 | 62.12 | 10.9 |
| 8.6 | 1.31 | 1.82 | 1.07 | 1.55 | 1.95 | 2.60 | 1.392 | 0.730 | 63.63 | 11.2 |
| 8.7 | 1.34 | 1.78 | 0.98 | 1.55 | 2.07 | 2.46 | 1.380 | 0.734 | 64.68 | 11.2 |
| 8.8 | 1.36 | 1.67 | 0.96 | 1.57 | 2.16 | 2.33 | 1.369 | 0.738 | 65.78 | 11.2 |
| 8.9 | 1.35 | 1.54 | 0.97 | 1.61 | 2.19 | 2.23 | 1.355 | 0.741 | 66.84 | 11.2 |
| 9.0 | 1.31 | 1.42 | 1.00 | 1.61 | 2.17 | 2.16 | 1.338 | 0.740 | 67.46 | 11.1 |
| 9.1 | 1.28 | 1.31 | 1.04 | 1.58 | 2.10 | 2.12 | 1.322 | 0.731 | 67.45 | 10.8 |
| 9.2 | 1.28 | 1.26 | 1.06 | 1.54 | 2.00 | 2.12 | 1.311 | 0.719 | 67.09 | 10.5 |
| 9.3 | 1.30 | 1.24 | 1.04 | 1.51 | 1.91 | 2.12 | 1.302 | 0.709 | 66.79 | 10.3 |
| 9.4 | 1.32 | 1.24 | 0.99 | 1.48 | 1.82 | 2.08 | 1.291 | 0.694 | 66.13 | 10.0 |
| 9.5 | 1.35 | 1.28 | 0.98 | 1.45 | 1.72 | 1.97 | 1.283 | 0.668 | 64.28 | 9.4 |
| 9.6 | 1.39 | 1.37 | 1.05 | 1.40 | 1.63 | 1.88 | 1.293 | 0.634 | 61.69 | 8.7 |
| 9.7 | 1.47 | 1.51 | 1.14 | 1.37 | 1.63 | 1.86 | 1.323 | 0.612 | 60.17 | 8.4 |
| 9.8 | 1.58 | 1.60 | 1.21 | 1.37 | 1.71 | 1.89 | 1.356 | 0.612 | 60.76 | 8.6 |
| 9.9 | 1.67 | 1.61 | 1.24 | 1.43 | 1.80 | 1.93 | 1.376 | 0.624 | 62.61 | 8.9 |
| 10.0 | 1.73 | 1.57 | 1.24 | 1.50 | 1.82 | 1.94 | 1.384 | 0.633 | 64.20 | 9.2 |
| 10.1 | 1.76 | 1.58 | 1.25 | 1.56 | 1.78 | 1.93 | 1.389 | 0.632 | 64.74 | 9.2 |
| 10.2 | 1.79 | 1.64 | 1.29 | 1.60 | 1.74 | 1.90 | 1.401 | 0.623 | 64.43 | 9.1 |
| 10.5 | 2.05 | 2.07 | 1.61 | 1.74 | 1.84 | 2.02 | 1.514 | 0.617 | 65.61 | 9.7 |
| 11.0 | 2.04 | 2.19 | 1.41 | 3.06 | 3.50 | 3.17 | 1.678 | 0.967 | 107.78 | 17.3 |
| 11.5 | 0.68 | -0.07 | 0.18 | 3.24 | 3.60 | 3.10 | 1.339 | 1.238 | 144.27 | 23.6 |
| 12.0 | -0.28 | -0.61 | -0.48 | 2.86 | 2.33 | 2.36 | 1.025 | 1.227 | 149.28 | 27.1 |
| 12.5 | -0.52 | -0.27 | -0.36 | 2.02 | 1.75 | 1.69 | 0.859 | 1.060 | 134.25 | 24.9 |
| 13.0 | -0.45 | -0.32 | -0.24 | 1.33 | 1.43 | 1.36 | 0.734 | 0.936 | 123.38 | 24.5 |
| 13.5 | -0.10 | -0.02 | -0.07 | 1.02 | 1.15 | 1.19 | 0.727 | 0.769 | 105.29 | 18.7 |
| 14.0 | 0.14 | 0.06 | 0.00 | 0.99 | 1.14 | 1.11 | 0.758 | 0.712 | 101.05 | 15.7 |
| 14.5 | 0.19 | 0.05 | 0.03 | 1.01 | 1.03 | 1.03 | 0.746 | 0.685 | 100.72 | 15.2 |
| 15.0 | 0.22 | 0.11 | 0.10 | 0.94 | 0.92 | 0.89 | 0.733 | 0.627 | 95.39 | 13.7 |
| 15.5 | 0.24 | 0.17 | 0.14 | 0.93 | 0.84 | 0.80 | 0.727 | 0.587 | 92.21 | 12.7 |
| 16.0 | 0.22 | 0.23 | 0.21 | 0.85 | 0.80 | 0.73 | 0.722 | 0.550 | 89.22 | 11.6 |
| 16.5 | 0.25 | 0.28 | 0.28 | 0.80 | 0.78 | 0.73 | 0.736 | 0.521 | 87.20 | 10.4 |
| 17.0 | 0.25 | 0.26 | 0.30 | 0.74 | 0.77 | 0.73 | 0.728 | 0.512 | 88.16 | 10.3 |
| 17.5 | 0.25 | 0.23 | 0.27 | 0.69 | 0.70 | 0.69 | 0.702 | 0.494 | 87.70 | 10.6 |
| 18.0 | 0.26 | 0.24 | 0.25 | 0.64 | 0.62 | 0.64 | 0.681 | 0.465 | 84.76 | 10.5 |
| 18.5 | 0.25 | 0.27 | 0.27 | 0.59 | 0.57 | 0.56 | 0.668 | 0.428 | 80.32 | 9.9 |
| 19.0 | 0.27 | 0.31 | 0.29 | 0.50 | 0.52 | 0.51 | 0.661 | 0.386 | 74.26 | 9.1 |
| 19.5 | 0.30 | 0.30 | 0.31 | 0.45 | 0.51 | 0.47 | 0.661 | 0.360 | 71.10 | 8.5 |
| 20.0 | 0.33 | 0.31 | 0.33 | 0.42 | 0.45 | 0.43 | 0.658 | 0.329 | 66.71 | 7.9 |
| 20.5 | 0.34 | 0.32 | 0.35 | 0.37 | 0.40 | 0.38 | 0.652 | 0.294 | 61.01 | 7.4 |
| 21.0 | 0.37 | 0.35 | 0.39 | 0.33 | 0.35 | 0.35 | 0.659 | 0.258 | 54.97 | 6.5 |
| 21.5 | 0.40 | 0.37 | 0.41 | 0.28 | 0.30 | 0.32 | 0.668 | 0.224 | 48.83 | 5.7 |
| 22.0 | 0.45 | 0.40 | 0.43 | 0.25 | 0.26 | 0.30 | 0.684 | 0.199 | 44.46 | 4.9 |
| 22.5 | 0.49 | 0.45 | 0.44 | 0.24 | 0.23 | 0.28 | 0.700 | 0.178 | 40.67 | 4.2 |
| 23.0 | 0.52 | 0.48 | 0.46 | 0.24 | 0.22 | 0.24 | 0.715 | 0.162 | 37.71 | 3.6 |
| 23.5 | 0.53 | 0.51 | 0.48 | 0.23 | 0.21 | 0.22 | 0.728 | 0.151 | 36.03 | 3.2 |
| 24.0 | 0.54 | 0.52 | 0.50 | 0.22 | 0.20 | 0.20 | 0.734 | 0.141 | 34.19 | 3.0 |
| 24.5 | 0.54 | 0.53 | 0.53 | 0.21 | 0.18 | 0.18 | 0.741 | 0.127 | 31.62 | 2.7 |

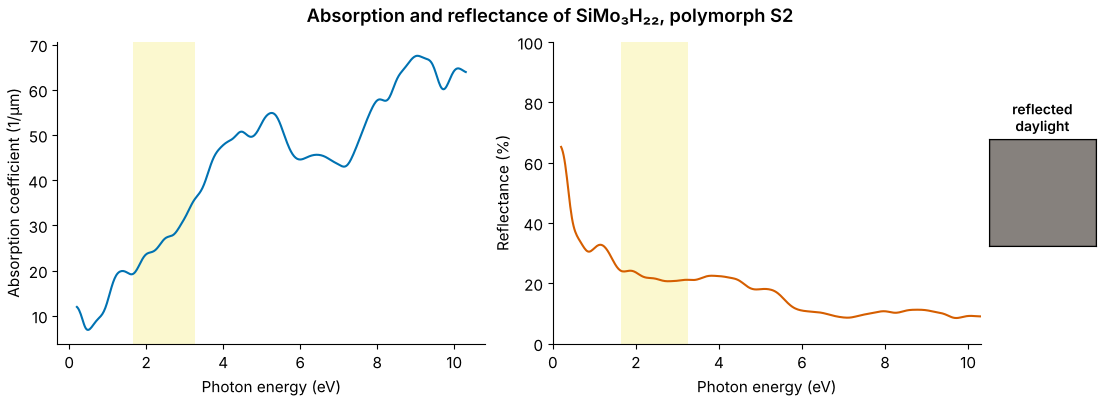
The absorption coefficient of the mean permittivity (left), and the reflectance face on as a mean over polarisations, smoothed by 0.05 eV (middle). Yellow marks the visible range. The square is the colour of reflected daylight.

Reflected daylight has the CIELAB coordinates L* 54, a* 1, b* 3, which is grey.

These are the most prominent peaks of the mean ε₂ between bands below 10 eV, after smoothing by 0.1 eV.

| Energy (eV) | ε₂ |
| --- | --- |
| 1.14 | 7.66 |
| 8.64 | 2.03 |

#### Energy loss and films

A fast electron loses energy in proportion to −Im(1/ε), which peaks at a plasmon, where ε₁ passes through zero. A peak at which ε₁ stays far from zero comes from transitions between bands, and the main plasmon can lie above the range shown. Local fields, which are left out, move such peaks.

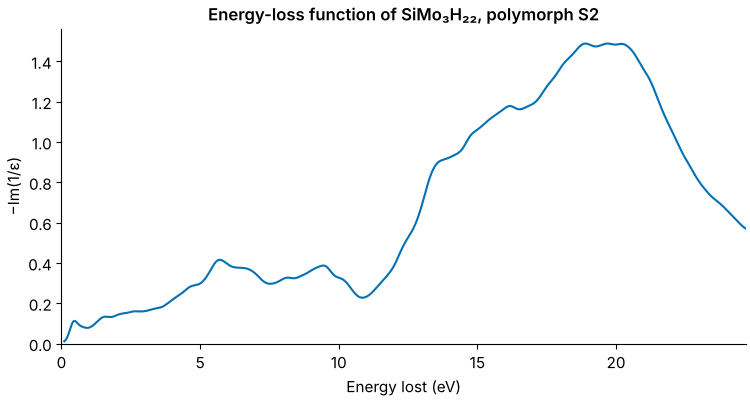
The loss function of the mean permittivity, as fast electrons would see it at small angles, smoothed by 0.1 eV.

| Peak (eV) | −Im(1/ε) | ε₁ there | ε₂ there |
| --- | --- | --- | --- |
| 5.72 | 0.42 | 0.87 | 2.00 |
| 19.70 | 1.49 | 0.31 | 0.46 |

A free-standing film of thickness d passes the share |(1 − r²) e^(iδ) / (1 − r² e^(2iδ))|² of the light, with r = (√ε − 1)/(√ε + 1) and δ = 2π √ε d/λ. The table gives it in %, for the mean permittivity.

| Wavelength (nm) | 5 nm | 20 nm | 50 nm |
| --- | --- | --- | --- |
| 193 | 75.7 | 38.7 | 10.8 |
| 248 | 70.4 | 31.3 | 7.4 |
| 355 | 70.8 | 32.9 | 11.6 |
| 405 | 73.7 | 36.7 | 14.9 |
| 486 | 77.1 | 41.4 | 18.4 |
| 589 | 78.8 | 44.1 | 20.3 |
| 656 | 79.1 | 44.4 | 20.7 |
| 1064 | 79.6 | 45.2 | 20.9 |
| 1550 | 87.6 | 60.8 | 34.1 |
| 2500 | 92.4 | 74.0 | 50.5 |

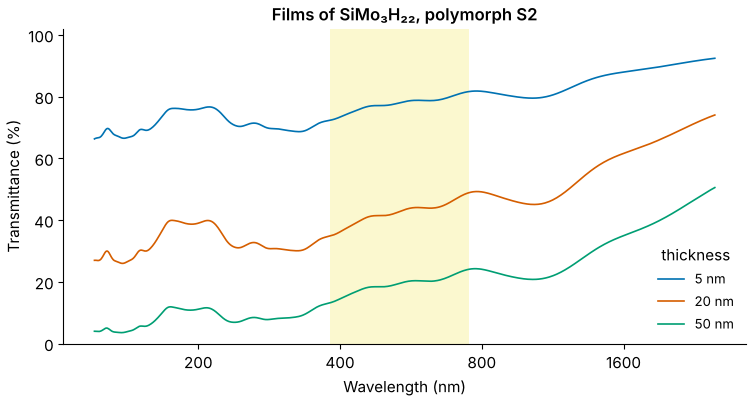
The transmittance of free-standing films of fine grains. Yellow marks the visible range.

#### Error bars

Each value was found again on each mesh alone. Its error bar is their standard deviation. The meshes are close to each other, and all have the same count along a₃, so that covers only part of the sampling's error, and not the smearing, the functional or the assumed damping.

|  | Value | 11×7×2 | 12×7×2 | 13×8×2 | ± |
| --- | --- | --- | --- | --- | --- |
| Plasma edge along x, where ε₁ first rises through zero (eV) | 0.64 | 0.60 | 0.67 | 0.64 | 0.03 |
| Plasma edge along y, where ε₁ first rises through zero (eV) | 0.42 | 0.42 | 0.42 | 0.43 | 0.01 |
| Plasma energy of the free electrons, as a root mean square (eV) | 1.47 | 1.43 | 1.49 | 1.50 | 0.03 |
| Greatest principal plasma energy (eV) | 1.97 | 1.89 | 2.01 | 2.01 | 0.07 |
| Reflectance at 193 nm (%) | 10.3 | 10.2 | 10.4 | 10.4 | 0.1 |
| Reflectance at 450 nm (%) | 20.7 | 20.5 | 20.7 | 20.8 | 0.2 |
| Reflectance at 589 nm (%) | 22.7 | 21.9 | 22.6 | 23.4 | 0.8 |
| Reflectance at 1550 nm (%) | 30.8 | 30.2 | 30.5 | 31.5 | 0.7 |

#### Limits

The filling is smeared by 0.2 eV, which lowers the plasma energy of a band not much wider than that. The error bars don't cover it.

Along an axis with only two k-points symmetry can cancel the velocity, so VASP's plasma energy along it is probably too low, and a value near zero isn't a result.

n, k, α, the loss function and the films use the plain mean of ε, which is rough wherever ε₁ has unlike signs along the axes.



Further known sources of error: the limited number of empty bands.

